# Simulated properties of Cs8Sr2Mn2HgPb3Br24, polymorph S369

The nominal charges in Cs8Sr2Mn2HgPb3Br24 are Cs +1, Sr +2, Mn +2, Hg +2, Pb +2 and Br -1. A structure search gave the polymorphs and their orderings their names. “The learned potential” is the interatomic potential of that search. Our DFT code, like VASP, is a plane-wave DFT code. r²SCAN+EpsX is a hybrid whose share of exact exchange is set by the crystal's calculated ε∞. These logs supplement a report on the compound, whose other calculations supply the inputs that aren't derived here.

S369, an ordered state, as relaxed in r²SCAN+rVV10 with no U, in fractional coordinates:
Pm; a 13.534, b 7.943, c 14.484, α 90.0, β 107.1, γ 90.0
Cs 1b 0.810 0.500 0.347
Cs 1b 0.188 0.500 0.637
Cs 1a 0.869 0.000 0.085
Cs 1a 0.100 0.000 0.866
Cs 1a 0.292 0.000 0.381
Cs 1a 0.710 0.000 0.654
Cs 1b 0.367 0.500 0.093
Cs 1b 0.628 0.500 0.903
Sr 1a 0.402 0.000 0.740
Sr 1b 0.516 0.500 0.498
Mn 1b 0.897 0.500 0.747
Mn 1b 0.997 0.500 0.990
Hg 1a 0.606 0.000 0.273
Pb 1b 0.100 0.500 0.250
Pb 1a 0.495 0.000 0.013
Pb 1a 0.979 0.000 0.501
Br 2c 0.925 0.734 0.626
Br 1a 0.813 0.000 0.310
Br 2c 0.072 0.745 0.399
Br 2c 0.625 0.265 0.125
Br 1b 0.882 0.500 0.114
Br 1a 0.177 0.000 0.649
Br 2c 0.359 0.740 0.876
Br 1b 0.097 0.500 0.856
Br 2c 0.416 0.251 0.595
Br 1b 0.328 0.500 0.326
Br 2c 0.624 0.238 0.420
Br 2c 0.120 0.743 0.097
Br 1a 0.403 0.000 0.185
Br 1b 0.695 0.500 0.678
Br 2c 0.873 0.265 0.878
Br 1a 0.622 0.000 0.873
Cs has 7 to 11 Br at 3.55–4.30 Å; Sr has 6 Br at 2.94–3.03 Å; Mn has 6 Br at 2.62–2.75 Å; Hg has 6 Br at 2.67–3.07 Å; Pb has 6 Br at 2.90–3.08 Å.
By those neighbours, the Cs polyhedra share corners, edges and faces with one another and form a three-dimensional network; the Sr polyhedra share corners with one another and form chains; the Mn polyhedra share faces with one another and form isolated groups; no two Hg share an anion; the Pb polyhedra share corners with one another and form isolated groups and chains. All the bonds between cations and anions together form a three-dimensional network.

A calculation below may use another cell or other axes, or relax the structure again.

## Magnetism of Cs8Sr2Mn2HgPb3Br24, polymorph S369

These runs look for the magnetic ground state. They fix a Hubbard U, try several fillings of the open shells, and go on to compare spin orders where there are any to compare.

Starting structure, polymorph S369, as r²SCAN+rVV10 relaxed it
atoms  volume (Å³ an atom)
40     37.208

Our DFT code, linear response in r²SCAN+U, polymorph S369, in a first state, with U in = Mn 4.0 eV, cell repeated 1×1×1
Crystal: 40 atoms, lattice volume = 1488.339 Å³
Mn (atom 0 and its equivalents): n₀ = 5.2063, χ₀ = -0.0549 eV⁻¹, χ = -0.0477 eV⁻¹, U = 2.752 eV
Mn (atom 1 and its equivalents): n₀ = 5.2071, χ₀ = -0.0533 eV⁻¹, χ = -0.0468 eV⁻¹, U = 2.600 eV

Our DFT code, linear response in r²SCAN+U, polymorph S369, in the lowest state of the search below, with U in = Mn 2.68 eV, cell repeated 1×1×1
Crystal: 40 atoms, lattice volume = 1488.339 Å³
Mn (atom 0 and its equivalents): n₀ = 5.2353, χ₀ = -0.0665 eV⁻¹, χ = -0.0557 eV⁻¹, U = 2.929 eV
Mn (atom 1 and its equivalents): n₀ = 5.2363, χ₀ = -0.0642 eV⁻¹, χ = -0.0545 eV⁻¹, U = 2.772 eV

U by element, polymorph S369. The U used comes from the state before the last search, as the mean over that element's sites, and the last column is how far it moves when recalculated in that search's lowest state
element  U used (eV)  from             change (eV)
Mn       2.68         linear response  0.17

Occupation-matrix control in r²SCAN+U, polymorph S369, Mn with 5 electrons: 5 of 5 starts converged (the shell has 1 high-spin filling), and the lowest 5 are listed
start                        above lowest (eV an ion)  gap (eV)  moments (μB)
↑ z2 xz yz x2-y2 xy, ↓ none  0.0000                    2.61      Mn +4.54,+4.57
↑ xz yz x2-y2 xy, ↓ xy       0.0000                    2.61      Mn +4.54,+4.57
↑ xz yz x2-y2 xy, ↓ xz       2.4687                    1.09      Mn +2.87,+2.90
↑ xz yz xy, ↓ xz xy          3.7155                    2.32      Mn +0.96,+0.97
↑ xz yz xy, ↓ yz xy          3.7156                    2.32      Mn +0.96,+0.97

Our DFT code, U-ramping in r²SCAN+U, polymorph S369 (some columns)
ramp step   1: up U = 0.0000 eV  F+E_penalty+E_count = -177091.16142247 eV  (n_scf = 21, accepted)
ramp step   2: up U = 0.2500 eV  F+E_penalty+E_count = -177091.08488096 eV  (n_scf = 9, accepted)
ramp step   3: up U = 0.5000 eV  F+E_penalty+E_count = -177091.01007563 eV  (n_scf = 9, accepted)
ramp step   4: up U = 1.0000 eV  F+E_penalty+E_count = -177090.86552311 eV  (n_scf = 10, accepted)
ramp step   5: up U = 1.5000 eV  F+E_penalty+E_count = -177090.72747371 eV  (n_scf = 10, accepted)
ramp step   6: up U = 2.2500 eV  F+E_penalty+E_count = -177090.53198596 eV  (n_scf = 11, accepted)
ramp step   7: up U = 2.6800 eV  F+E_penalty+E_count = -177090.42587327 eV  (n_scf = 10, accepted)

The routes to the ground state at that U, polymorph S369. Each is named for its start, which the run is free to leave. The fillings tried have the nominal charge's count of electrons, or one within an electron of it. Where none of them beat the state that the search began with, an element's lowest filling is that state's
route                          E (eV)         gap (eV)  moments (μB)
lowest of all                  -177090.43585  2.61      Mn +4.54,-4.57
each element's lowest filling  -177090.42587  2.608     Mn +4.54,+4.57
Our code's search              -177090.43585  2.61      Mn +4.54,-4.57
U-ramping                      -177090.42587  2.608     Mn +4.54,+4.57

The state that goes on, after relaxation of the cell and atoms in r²SCAN+U+D4, polymorph S369
state      atoms  volume (Å³ an atom)  space group  E (eV)         gap (eV)  moments (μB)
filling 1  40     38.142               P1           -177093.45292  2.624     Mn +4.58,+4.59

The primitive cell to which the supercells and wavevectors below refer, and its spins, polymorph S369
a =   0.0927  -8.0120  -0.0877  (Å; length 8.013)
b = -13.8330   0.1577  -0.0515  (Å; length 13.834)
c =   4.3666  -0.2029 -13.7532  (Å; length 14.431)
element  fractional position   moment (μB)
Mn       0.4888 0.8950 0.7453  +4.58
Mn       0.4967 0.9968 0.9926  +4.59

Collinear spin orders in r²SCAN+U, polymorph S369: the lowest 9 of 9, each against parallel spins in its own supercell (rows of the matrix on the primitive cell)
supercell    spins  above parallel (meV a primitive cell)  gap (eV)
110/020/001  uddu   -7.882                                 2.63
101/010/002  uddu   -7.865                                 2.63
100/010/002  uddu   -7.831                                 2.62
100/010/001  ud     -7.817                                 2.62
101/010/002  uuud   -4.038                                 2.61
100/010/002  uuud   -3.908                                 2.61
101/010/002  uudd   -0.176                                 2.62
110/020/001  uudd   -0.157                                 2.62
100/010/002  uudd   0.015                                  2.62

The order that is called the lowest from here on, polymorph S369
uddu in 101/010/002
It lies 0.017 meV a primitive cell above uddu in 110/020/001, and is taken because a near-tie goes to the earlier supercell in a fixed list, and to parallel spins.

Heisenberg fit, E = −Σ J s·s′ over pairs of unit spins within 13.5 Å, polymorph S369: 9 orders, rms energy 5.558 meV, rms miss of an order that is left out 0.032 meV
pair   distance (Å)  pairs a cell  J (meV)         error (meV)
Mn–Mn  3.42–3.42     1             -3.885          0.011
Mn–Mn  8.01–8.01     2             -0.028          0.005
Mn–Mn  8.59–8.59     1             -0.018          0.018
Mn–Mn  8.83–8.83     1             not determined
Mn–Mn  11.36–11.36   1             -0.001          0.009

Our DFT code, HSE06, polymorph S369, the lowest order, run in supercell 101/010/002
Crystal: 80 atoms, lattice volume = 3051.371 Å³
Magnetization: 0.0000 μB (352.0000 up, 352.0000 down)
Absolute magnetization: 19.9152 μB (∫|ρ↑−ρ↓|, with the PAW one-centre terms)
E sigma→0 (E₀):  -353491.308507 eV

Our DFT code, HSE06, polymorph S369, a rival (ud in 100/010/001), run in supercell 101/010/002
Crystal: 80 atoms, lattice volume = 3051.371 Å³
Magnetization: 0.0000 μB (352.0000 up, 352.0000 down)
Absolute magnetization: 19.9324 μB (∫|ρ↑−ρ↓|, with the PAW one-centre terms)
E sigma→0 (E₀):  -353491.307875 eV

Classical Monte Carlo on the fitted couplings, without anisotropy, polymorph S369. Those that aren't determined keep the damped fit's own values. The order parameter m is the root of the spins' share in their strongest wavevector, and the other columns are the largest cell's. χ is from the net moment's mean square with nothing subtracted, so in a cell with a net moment it grows with the cell
T (K)  m, 384 spins  m, 1536 spins  m, 3600 spins  C (k_B a spin)  χ (μB/T a spin)  net moment / saturation  wavevector
0.307  0.209         0.120          0.082          0.67            0.0978           0.001                    0.444 0.1 0.4
0.408  0.197         0.111          0.076          0.58            0.106            0.001                    0.444 0.7 0.7
0.541  0.193         0.105          0.073          0.52            0.0977           0.002                    0.389 0.8 0.1
0.718  0.181         0.103          0.071          0.42            0.102            0.002                    0.5 0.2 0.3

Peaks in that Monte Carlo, polymorph S369
spins  peak of m's variance (K)  maximum of smoothed C (K)  its height (k_B a spin)
384    0.38                      0.307 (the coldest run)    0.64
1536   0.35                      0.47                       0.62
3600   0.38                      0.307 (the coldest run)    0.62
peak of m's variance for 8 sets of couplings drawn from the fit's errors, each cooled through half as many temperatures, 384 spins (K): 0.36, 0.31, 0.35, 0.43, 0.33, 0.34, 0.36, 0.35
their standard deviation (K): 0.04
m at the lowest temperature (0.307 K), from the smallest cell to the largest: 0.209, 0.120, 0.082
the largest cell's strongest wavevector at the 4 temperatures below the peak: 0.444 0.1 0.4 at 1; 0.5 0.1 0.7 at 1; 0.5 0.4 0.6 at 1; 0.444 0.4 0.3 at 1
its highest m there: 0.082, too low to establish an order with one wavevector

The lowest order after its own relaxation in r²SCAN+U+D4, polymorph S369. A supercell has its own k-mesh, so this energy doesn't compare with the primitive cell's
state         atoms  volume (Å³ an atom)  space group  E (eV)        gap (eV)  moments (μB)
lowest order  80     38.123               P1           -354186.9217  2.628     Mn +4.58,-4.59,-4.58,+4.59



Our DFT code, the lowest of the runs with spin–orbit coupling, polymorph S369. Fully relativistic potentials give this energy a zero of its own
Magnetization: |M| = 0.0000 μB,  M = (+0.0000, +0.0000, -0.0000) μB
E sigma→0 (E₀):  -353537.578459 eV
--- Hubbard shell moments (per corrected site; Tr N in electrons; μ in μ_B) ---
  shell 0 (Mn): Tr N=5.2221  μ_S=(+2.2815, -1.4839, +3.8931)  μ_L=(+0.0036, -0.0023, +0.0062)  μ=(+2.2850, -1.4862, +3.8993)
  shell 1 (Mn): Tr N=5.2294  μ_S=(-2.2814, +1.4839, -3.8931)  μ_L=(-0.0041, +0.0029, -0.0066)  μ=(-2.2855, +1.4868, -3.8997)
  shell 2 (Mn): Tr N=5.2221  μ_S=(-2.2815, +1.4839, -3.8931)  μ_L=(-0.0036, +0.0023, -0.0062)  μ=(-2.2850, +1.4862, -3.8993)
  shell 3 (Mn): Tr N=5.2294  μ_S=(+2.2814, -1.4839, +3.8931)  μ_L=(+0.0041, -0.0029, +0.0066)  μ=(+2.2855, -1.4868, +3.8997)

Our DFT code, high-frequency dielectric tensor by linear response in HSE06, polymorph S369, and the hybrid's share of exact exchange
  3.099   -0.013   -0.007
 -0.013    3.164    0.007
 -0.007    0.007    3.321
3 / trace = 3 / 9.583 = 0.313
Our DFT code warned that the k-mesh looks too coarse for this response.

On the structure relaxed in r2SCAN+EpsX+D4, polymorph S369 (80 atoms, P1, 37.658 Å³ an atom). The gaps are between the points of a coarse k-mesh, and so are upper limits
method and order                E (eV)         gap (eV)  net moment (μB)  moments (μB)
r2SCAN+EpsX+D4, lowest order    -354135.28047  4.78      0.0              Mn +4.59,-4.60,-4.59,+4.60
r2SCAN+EpsX+D4, parallel spins  -354135.26204  4.772     20.0             Mn +4.59,+4.60,+4.59,+4.60
HSE06+D4, lowest order          -353506.71276  3.43      0.0              Mn +4.53,-4.54,-4.53,+4.54

The lowest order's own cell after that relaxation, and its moments over 0.3 μB, polymorph S369
a = -13.7041   0.1917  -0.0179  (Å; length 13.705)
b =  -0.2240  15.9783   0.1350  (Å; length 15.980)
c =   4.2481   7.8110 -13.6888  (Å; length 16.323)
element  fractional position   moment (μB)
Mn       0.8970 0.8834 0.7481  +4.59
Mn       0.9975 0.7597 0.9927  -4.60
Mn       0.8970 0.3834 0.7481  -4.59
Mn       0.9975 0.2597 0.9927  +4.60

### Limits

An order is the lowest only among the collinear ones that were tried, and on the one state of the open shells that they started from. Any temperature is for classical spins with fitted couplings. For an open f shell that isn't half filled, those leave out the shell's large anisotropy, and the temperature is no prediction.

## Inelastic neutron scattering of polymorph S369

The phonons here are calculated in the learned interatomic potential that was used for the structure search.

A neutron that creates a phonon loses that phonon's energy, so the scattering at each momentum transfer Q maps the spectrum. For one mode of angular frequency ω and eigenvector e, the strength is |Σ b·exp(−Q·U·Q/2)·(Q·e)/√m|²·(n + 1)·ħ/(2ω). Σ runs over the primitive cell's N atoms, b is the natural element's coherent scattering length in pymatgen's table, U the atom's mean square displacement, m its mass and n the mode's occupation. The dynamical matrix is taken at Q with the atoms' positions in its phases, so e already holds the phase factor through which the atoms interfere. S(Q, E) is the sum of the strengths in an energy bin, averaged over the directions of Q, and divided by N and by the bin's width. Modes under 0.1 THz are left out.

### Polymorph S369

The phonons are the learned potential's, from a supercell of 200 atoms. In each of 40 shells of Q, 0.25 1/Å thick, 100 vectors were drawn at random. The table gives S(Q, E) in thousandths of fm² per meV and atom, averaged over ranges of Q in 1/Å. Empty rows are skipped. Below the optical modes the scattering comes from few of the vectors, and is the least sure. Warming fills the low modes, but its thermal factor also weakens every one-phonon line, so the warm spectrum can lie under the cold one at high energies.

| Energy (meV) | 20 K, Q 0 to 2 | 20 K, Q 2 to 4 | 20 K, Q 4 to 6 | 20 K, Q 6 to 8 | 20 K, Q 8 to 10 | 300 K, Q 2 to 10 |
| --- | --- | --- | --- | --- | --- | --- |
| 0.0 to 0.7 | 23.5 | 178.9 | 301.4 | 769.3 | 901.8 | 870.3 |
| 0.7 to 1.3 | 31.4 | 275.1 | 632.7 | 1030.9 | 1512.7 | 1377.6 |
| 1.3 to 2.0 | 28.6 | 250.0 | 558.2 | 884.2 | 1305.0 | 1073.5 |
| 2.0 to 2.7 | 29.0 | 241.5 | 546.5 | 928.9 | 1294.4 | 926.6 |
| 2.7 to 3.3 | 25.1 | 213.9 | 488.6 | 799.7 | 1146.8 | 731.2 |
| 3.3 to 4.0 | 22.2 | 184.6 | 414.9 | 751.9 | 1014.6 | 598.0 |
| 4.0 to 4.7 | 20.2 | 160.9 | 380.1 | 641.4 | 931.9 | 481.3 |
| 4.7 to 5.3 | 18.5 | 148.7 | 352.5 | 614.7 | 849.7 | 412.2 |
| 5.3 to 6.0 | 15.8 | 121.7 | 293.5 | 511.3 | 709.0 | 317.6 |
| 6.0 to 6.7 | 13.6 | 99.0 | 247.7 | 433.4 | 582.4 | 244.3 |
| 6.7 to 7.4 | 13.0 | 94.3 | 225.8 | 379.5 | 537.2 | 201.8 |
| 7.4 to 8.0 | 12.7 | 84.5 | 225.6 | 376.2 | 519.1 | 189.0 |
| 8.0 to 8.7 | 10.6 | 76.0 | 206.6 | 343.6 | 473.5 | 158.5 |
| 8.7 to 9.4 | 9.2 | 63.0 | 160.9 | 281.0 | 393.9 | 136.0 |
| 9.4 to 10.0 | 8.2 | 55.3 | 142.1 | 246.9 | 350.4 | 120.9 |
| 10.0 to 10.7 | 8.8 | 55.9 | 141.8 | 254.1 | 362.7 | 120.7 |
| 10.7 to 11.4 | 7.9 | 47.7 | 124.9 | 208.9 | 292.6 | 93.7 |
| 11.4 to 12.0 | 4.5 | 27.3 | 70.7 | 127.3 | 180.0 | 52.0 |
| 12.0 to 12.7 | 4.6 | 27.3 | 73.0 | 125.9 | 184.9 | 57.1 |
| 12.7 to 13.4 | 4.2 | 22.3 | 58.1 | 110.3 | 146.7 | 46.4 |
| 13.4 to 14.0 | 5.3 | 30.5 | 77.4 | 142.5 | 196.7 | 60.3 |
| 14.0 to 14.7 | 3.0 | 17.6 | 47.1 | 81.8 | 114.4 | 34.3 |
| 14.7 to 15.4 | 2.5 | 15.6 | 39.5 | 65.8 | 101.1 | 26.1 |
| 15.4 to 16.0 | 2.1 | 10.7 | 27.6 | 51.7 | 69.0 | 18.6 |
| 16.0 to 16.7 | 1.8 | 9.4 | 24.2 | 38.6 | 56.2 | 13.2 |
| 16.7 to 17.4 | 3.1 | 17.8 | 44.3 | 80.1 | 112.0 | 29.1 |
| 17.4 to 18.0 | 2.0 | 11.7 | 32.3 | 54.2 | 76.9 | 19.9 |
| 18.0 to 18.7 | 2.6 | 15.4 | 39.4 | 66.7 | 92.7 | 24.3 |
| 18.7 to 19.4 | 2.8 | 14.6 | 38.9 | 67.8 | 98.2 | 23.2 |
| 19.4 to 20.1 | 0.9 | 6.0 | 14.7 | 24.6 | 37.9 | 9.4 |
| 20.1 to 20.7 | 2.1 | 13.1 | 32.7 | 57.8 | 81.7 | 20.7 |
| 20.7 to 21.4 | 1.7 | 10.4 | 25.5 | 44.0 | 64.7 | 15.8 |
| 21.4 to 22.1 | 1.4 | 8.3 | 20.6 | 35.8 | 53.2 | 12.0 |
| 22.1 to 22.7 | 1.5 | 7.6 | 20.0 | 33.6 | 48.3 | 10.5 |
| 22.7 to 23.4 | 1.2 | 6.2 | 16.2 | 27.4 | 39.3 | 8.6 |
| 23.4 to 24.1 | 0.5 | 3.8 | 9.2 | 15.6 | 20.9 | 5.0 |
| 24.1 to 24.7 | 1.3 | 5.8 | 16.3 | 26.5 | 38.8 | 6.8 |
| 24.7 to 25.4 | 0.0 | 0.8 | 1.8 | 3.2 | 3.9 | 1.1 |
| 25.4 to 26.1 | 0.2 | 2.5 | 6.7 | 12.1 | 15.9 | 4.1 |

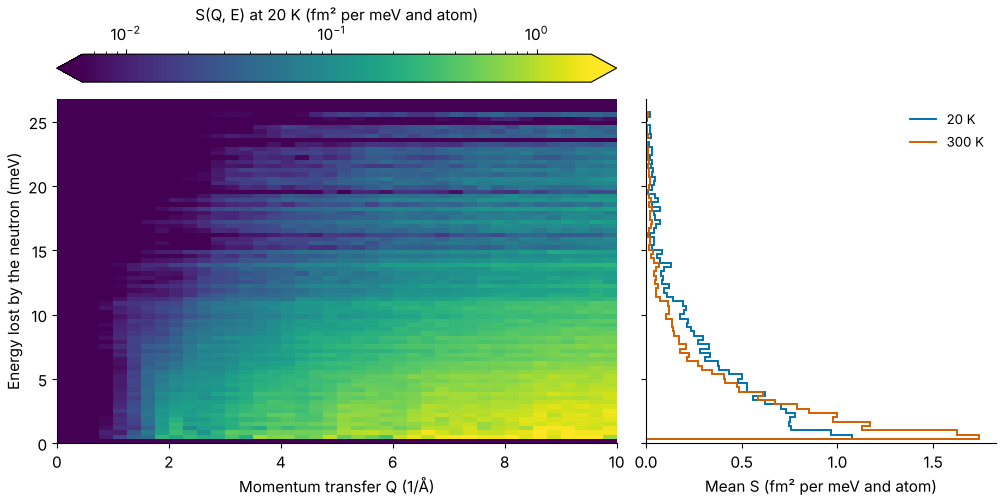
The coherent one-phonon scattering by a powder of S369 at 20 K (left, on a logarithmic scale), and its mean over Q from 2 to 10 1/Å at two temperatures (right). The speckle comes from sampling 100 vectors in each shell of Q.

These are the peaks of the mean spectrum at 20 K. A peak is a bin, 0.33 meV wide, that stands over three combined standard errors above the dip between it and any higher one. The search starts after the first bin that lies wholly above 0.1 THz, and at most the ten highest are listed. The spectrum is highest at 0.8 meV, with S = 0.9678 ±0.0531, but that bin doesn't pass this test, so the table omits it.

| Energy (meV) | THz | S (fm² per meV and atom) | Standard error of S over ten batches of directions |
| --- | --- | --- | --- |
| 3.8 | 0.93 | 0.6240 | ±0.0068 |
| 6.9 | 1.66 | 0.3360 | ±0.0028 |
| 7.5 | 1.82 | 0.3291 | ±0.0036 |
| 8.2 | 1.98 | 0.2979 | ±0.0036 |
| 10.5 | 2.55 | 0.2080 | ±0.0031 |
| 12.2 | 2.95 | 0.1195 | ±0.0018 |
| 13.9 | 3.35 | 0.1285 | ±0.0020 |
| 14.9 | 3.60 | 0.0811 | ±0.0017 |
| 17.2 | 4.16 | 0.0725 | ±0.0017 |
| 18.2 | 4.40 | 0.0748 | ±0.0013 |

### Limits

As a test, six supercells were drawn from the harmonic phonons' own distribution of displacements, with zero-point motion. This is the rms force that the harmonic constants miss in them, as a share of the whole, at the first of 100, 300 and 600 K where it passes 40%. A large share need not shift an element's mean frequency much.

| T (K) | All atoms of S369 | Mn | Br | Sr | Cs | Hg | Pb |
| --- | --- | --- | --- | --- | --- | --- | --- |
| 300 | 46% | 41% | 44% | 36% | 59% | 55% | 36% |

The bars cover the sampling alone. Incoherent scattering, absorption, scattering by several phonons and the modes' widths are left out, as is which Q and E an instrument can reach. For these phonons DFT's structure of S369 was relaxed afresh in the learned potential, which changed it by −1.3% in volume and up to 0.83 Å in an atom's place. The phonons are those of the result, which can differ from the search's structure too. In the learned potential S369 doesn't keep DFT's structure (Pm). Relaxed and then shaken, it falls by a further 1.4 meV per atom to a distorted one (P1), and its phonons are those of that structure. With the force constants interpolated between the supercell's own wave vectors, S369 has imaginary modes down to 0.16i THz, which are left out of any sum that meets them. At q = (2/9, 4/9, −4/9) in the conventional cell's reciprocal axes, interpolation gives 0.16i THz, and a supercell that holds that wave vector gives 0.06i THz. That is too slight to show an instability. In S369 46% of the rms force at 300 K isn't harmonic, so its values at that temperature and above are rough. No separate long-range electric term is added to the phonons, so the splitting of longitudinal from transverse optical modes is missing at Γ and rough near it. Neutrons are strongly absorbed by natural Hg, and that absorption is left out. The potential has no spins, and magnetic scattering is left out.

## Powder patterns and thermal motion of polymorph S369

DFT here is VASP in r²SCAN+rVV10.

The phonons here are calculated in the learned interatomic potential that was used for the structure search.

A powder pattern is how a laboratory would recognise the phase. The lines' places follow from the cell by Bragg's law, λ = 2d sin θ, and their strengths from the structure factor F = Σ f·exp(−2π² g·U·g)·exp(2πi g·r), summed over the atoms. Here g is the reciprocal vector of length 1/d, r an atom's place, U its tensor of mean square displacements, and f its scattering strength. For X-rays f starts at the atomic number and falls with sin θ/λ, and for neutrons it's a fixed length, which doesn't grow with the atomic number. Both come from standard tables for neutral, natural atoms. The wavelength is set to λ = 1.5406 Å (copper Kα₁) throughout.

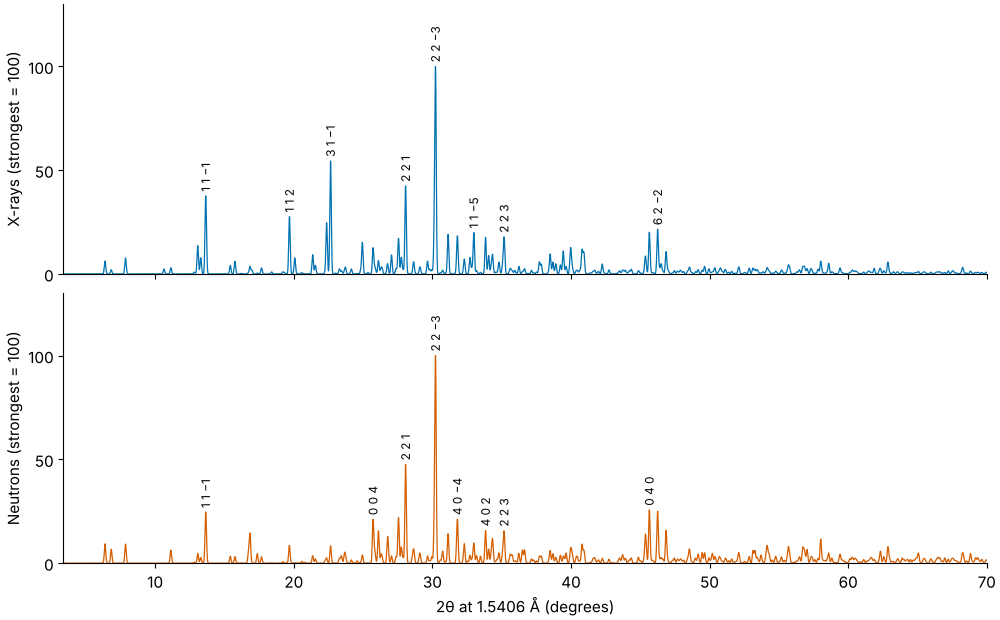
The calculated powder pattern of S369, for X-rays (top) and neutrons (bottom). Lines are given a full width of 0.12°, and some strong peaks are labelled, in the conventional cell of S369, by the reflection that adds the most at their top.

### Polymorph S369

DFT's static cell, in Pm, has a = 13.534, b = 7.943 and c = 14.484 Å, with α = 90.0°, β = 107.1° and γ = 90.0°. No thermal expansion could be calculated for it, so that cell is used, and a warm sample's lines would shift.

#### Thermal motion

An atom of mass m has U = Σ E·e·e*/(m·ω²), averaged over the mesh's wave vectors and summed over the branches, where E is a mode's energy with its zero-point part and e the atom's part of its eigenvector. These come from the learned potential's harmonic phonons, on a mesh of 10×6×6. A finite mesh misses a little of the longest waves' motion. At 300 K the distinct sites have the following, in Å², with B = 8π²U for the mean.

| Element and Wyckoff letter | x | y | z | Least U | Middle | Greatest | Mean U | B |
| --- | --- | --- | --- | --- | --- | --- | --- | --- |
| Mn b | 0.8966 | 0.5000 | 0.7470 | 0.0245 | 0.0270 | 0.0281 | 0.0265 | 2.09 |
| Mn b | 0.9972 | 0.5000 | 0.9898 | 0.0256 | 0.0279 | 0.0322 | 0.0286 | 2.25 |
| Br c | 0.9247 | 0.7336 | 0.6265 | 0.0256 | 0.0404 | 0.0966 | 0.0542 | 4.28 |
| Br a | 0.8125 | 0.0000 | 0.3096 | 0.0306 | 0.0383 | 0.0839 | 0.0510 | 4.02 |
| Br c | 0.0716 | 0.7447 | 0.3991 | 0.0252 | 0.0674 | 0.1151 | 0.0693 | 5.47 |
| Br c | 0.6254 | 0.2652 | 0.1253 | 0.0299 | 0.0461 | 0.0816 | 0.0525 | 4.15 |
| Br b | 0.8821 | 0.5000 | 0.1141 | 0.0241 | 0.0373 | 0.0624 | 0.0413 | 3.26 |
| Br a | 0.1766 | 0.0000 | 0.6487 | 0.0233 | 0.1070 | 0.1305 | 0.0869 | 6.86 |
| Br c | 0.3588 | 0.7403 | 0.8756 | 0.0262 | 0.0414 | 0.0820 | 0.0498 | 3.94 |
| Br b | 0.0966 | 0.5000 | 0.8556 | 0.0208 | 0.0385 | 0.0528 | 0.0374 | 2.95 |
| Br c | 0.4162 | 0.2509 | 0.5949 | 0.0230 | 0.0715 | 0.1006 | 0.0650 | 5.13 |
| Br b | 0.3280 | 0.5000 | 0.3260 | 0.0216 | 0.0674 | 0.2842 | 0.1244 | 9.82 |
| Br c | 0.6244 | 0.2379 | 0.4196 | 0.0249 | 0.0560 | 0.2069 | 0.0960 | 7.58 |
| Br c | 0.1203 | 0.7435 | 0.0970 | 0.0252 | 0.0355 | 0.0463 | 0.0357 | 2.82 |
| Br a | 0.4034 | 0.0000 | 0.1846 | 0.0292 | 0.0622 | 0.1514 | 0.0809 | 6.39 |
| Br b | 0.6947 | 0.5000 | 0.6777 | 0.0211 | 0.0397 | 0.0710 | 0.0439 | 3.47 |
| Br c | 0.8735 | 0.2648 | 0.8784 | 0.0236 | 0.0312 | 0.0433 | 0.0327 | 2.58 |
| Br a | 0.6217 | 0.0000 | 0.8733 | 0.0263 | 0.0374 | 0.0652 | 0.0430 | 3.39 |
| Sr a | 0.4018 | 0.0000 | 0.7400 | 0.0256 | 0.0313 | 0.0318 | 0.0296 | 2.34 |
| Sr b | 0.5159 | 0.5000 | 0.4977 | 0.0217 | 0.0284 | 0.0294 | 0.0265 | 2.09 |
| Cs b | 0.8098 | 0.5000 | 0.3474 | 0.0392 | 0.0665 | 0.1033 | 0.0697 | 5.50 |
| Cs b | 0.1880 | 0.5000 | 0.6375 | 0.0354 | 0.0576 | 0.0744 | 0.0558 | 4.41 |
| Cs a | 0.8691 | 0.0000 | 0.0851 | 0.0345 | 0.0491 | 0.0628 | 0.0488 | 3.85 |
| Cs a | 0.0997 | 0.0000 | 0.8659 | 0.0454 | 0.0604 | 0.0618 | 0.0558 | 4.41 |
| Cs a | 0.2918 | 0.0000 | 0.3806 | 0.0718 | 0.0779 | 0.0994 | 0.0830 | 6.56 |
| Cs a | 0.7100 | 0.0000 | 0.6536 | 0.0335 | 0.0472 | 0.0515 | 0.0440 | 3.48 |
| Cs b | 0.3667 | 0.5000 | 0.0931 | 0.0364 | 0.0570 | 0.0659 | 0.0531 | 4.19 |
| Cs b | 0.6278 | 0.5000 | 0.9027 | 0.0366 | 0.0522 | 0.0803 | 0.0564 | 4.45 |
| Hg a | 0.6062 | 0.0000 | 0.2734 | 0.0366 | 0.0599 | 0.0791 | 0.0585 | 4.62 |
| Pb b | 0.1002 | 0.5000 | 0.2501 | 0.0242 | 0.0327 | 0.0331 | 0.0300 | 2.37 |
| Pb a | 0.4949 | 0.0000 | 0.0131 | 0.0318 | 0.0319 | 0.0363 | 0.0333 | 2.63 |
| Pb a | 0.9790 | 0.0000 | 0.5005 | 0.0261 | 0.0303 | 0.0358 | 0.0307 | 2.43 |

| T (K) | Mean U of Mn | Mean U of Br | Mean U of Sr | Mean U of Cs | Mean U of Hg | Mean U of Pb |
| --- | --- | --- | --- | --- | --- | --- |
| 0 | 0.0030 | 0.0038 | 0.0023 | 0.0035 | 0.0026 | 0.0018 |
| 100 | 0.0098 | 0.0201 | 0.0097 | 0.0197 | 0.0197 | 0.0106 |
| 200 | 0.0186 | 0.0396 | 0.0188 | 0.0390 | 0.0391 | 0.0210 |
| 300 | 0.0275 | 0.0591 | 0.0280 | 0.0583 | 0.0585 | 0.0314 |
| 400 | 0.0366 | 0.0787 | 0.0373 | 0.0777 | 0.0780 | 0.0418 |
| 600 | 0.0547 | 0.1180 | 0.0558 | 0.1165 | 0.1170 | 0.0626 |
| 900 | 0.0820 | 0.1770 | 0.0837 | 0.1747 | 0.1754 | 0.0939 |

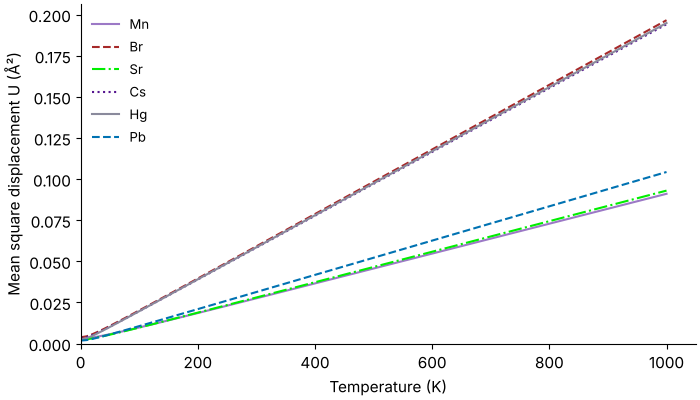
The harmonic mean square displacement along one direction in S369, averaged over directions and over each element's atoms. What remains at 0 K is zero-point motion.

#### The strongest X-ray line, worked through

For 2 2 −3, d = 2.9544 Å, so 2θ = 30.23° and sin θ/λ = 0.1692 per Å. Each element's sum is over its atoms in the calculated cell of 40, and holds their phases and thermal factors.

| Element | f (electrons) | Sum, real part | Imaginary part |
| --- | --- | --- | --- |
| Mn | 20.07 | 0.031 | −0.158 |
| Br | 29.17 | −16.614 | −0.169 |
| Sr | 31.32 | −1.719 | −0.694 |
| Cs | 45.99 | −6.587 | −0.125 |
| Hg | 70.61 | −0.670 | 0.538 |
| Pb | 72.03 | −0.908 | 0.257 |

Adding f times each sum gives |F| = 953.7 electrons. The line's strength is |F|² times the number of equivalent reflections, 4, times the Lorentz and polarisation factor (1 + cos²2θ)/(sin²θ·cos θ) = 26.6. Neutrons have the same form without the factor 1 + cos²2θ.

#### Lines

From 2θ = 3.1° to 70°, 262 distinct reflections reach 1% of the strongest for X-rays or for neutrons. These are the 150 strongest. Reflections that overlap are listed apart.

| h k l | d (Å) | 2θ (°) | Equivalents | X-ray F (electrons) | X-ray strength (strongest = 100) | Neutron F (fm) | Neutron strength (strongest = 100) |
| --- | --- | --- | --- | --- | --- | --- | --- |
| 0 0 1 | 13.8447 | 6.38 | 2 | 70.3 | 6.6 | 17.1 | 9.8 |
| 1 0 0 | 12.9370 | 6.83 | 2 | 43.0 | 2.1 | 15.5 | 7.0 |
| 1 0 −1 | 11.2429 | 7.86 | 2 | 96.7 | 8.2 | 20.9 | 9.6 |
| 1 0 1 | 8.3123 | 10.63 | 2 | 72.2 | 2.5 | 1.3 | 0.0 |
| 0 1 0 | 7.9429 | 11.13 | 2 | 85.1 | 3.1 | 24.4 | 6.6 |
| 1 1 0 | 6.7689 | 13.07 | 4 | 151.4 | 14.3 | 17.3 | 4.8 |
| 2 0 −1 | 6.6585 | 13.29 | 2 | 165.2 | 8.3 | 19.1 | 2.8 |
| 1 1 −1 | 6.4873 | 13.64 | 4 | 240.6 | 33.2 | 38.5 | 22.0 |
| 2 0 0 | 6.4685 | 13.68 | 2 | 170.6 | 8.3 | 26.1 | 5.0 |
| 1 1 1 | 5.7426 | 15.42 | 4 | 97.8 | 4.3 | 17.3 | 3.5 |
| 2 0 −2 | 5.6215 | 15.75 | 2 | 173.1 | 6.4 | 24.4 | 3.3 |
| 2 0 1 | 5.2942 | 16.73 | 2 | 54.8 | 0.6 | 32.7 | 5.3 |
| 1 1 −2 | 5.2608 | 16.84 | 4 | 99.7 | 3.7 | 38.6 | 14.6 |
| 2 1 −1 | 5.1027 | 17.36 | 4 | 35.8 | 0.4 | 22.8 | 4.8 |
| 2 1 0 | 5.0157 | 17.67 | 4 | 94.6 | 3.0 | 19.0 | 3.2 |
| 3 0 −1 | 4.5107 | 19.67 | 2 | 121.8 | 2.0 | 30.9 | 3.4 |
| 1 1 2 | 4.5058 | 19.69 | 4 | 317.4 | 27.3 | 28.3 | 5.8 |
| 2 0 −3 | 4.4208 | 20.07 | 2 | 248.1 | 8.0 | 6.8 | 0.2 |
| 2 0 2 | 4.1562 | 21.36 | 2 | 292.7 | 9.8 | 35.1 | 3.8 |
| 1 1 −3 | 4.1191 | 21.56 | 4 | 139.4 | 4.4 | 18.8 | 2.1 |
| 0 2 0 | 3.9715 | 22.37 | 2 | 500.1 | 26.0 | 30.2 | 2.6 |
| 3 1 −1 | 3.9223 | 22.65 | 4 | 532.8 | 57.4 | 40.1 | 8.8 |
| 1 2 0 | 3.7966 | 23.41 | 4 | 24.7 | 0.1 | 21.5 | 2.4 |
| 3 1 −2 | 3.7580 | 23.66 | 4 | 78.4 | 1.1 | 30.4 | 4.7 |
| 1 2 −1 | 3.7447 | 23.74 | 4 | 88.4 | 1.4 | 22.2 | 2.5 |
| 2 1 2 | 3.6825 | 24.15 | 4 | 119.7 | 2.5 | 18.2 | 1.6 |
| 1 1 3 | 3.5664 | 24.95 | 4 | 310.7 | 16.0 | 30.1 | 4.1 |
| 0 0 4 | 3.4612 | 25.72 | 2 | 409.9 | 13.0 | 99.6 | 21.3 |
| 0 2 2 | 3.4448 | 25.84 | 4 | 141.2 | 3.1 | 36.8 | 5.7 |
| 2 2 −1 | 3.4108 | 26.10 | 4 | 212.8 | 6.8 | 62.6 | 16.4 |
| 2 2 0 | 3.3845 | 26.31 | 4 | 67.7 | 0.7 | 22.7 | 2.1 |
| 4 0 −1 | 3.3769 | 26.37 | 2 | 188.7 | 2.6 | 33.3 | 2.3 |
| 4 0 −2 | 3.3293 | 26.76 | 2 | 256.3 | 4.7 | 66.4 | 8.8 |
| 2 0 3 | 3.3234 | 26.80 | 2 | 109.5 | 0.9 | 56.0 | 6.2 |
| 1 1 −4 | 3.2937 | 27.05 | 4 | 263.7 | 9.7 | 30.8 | 3.7 |
| 3 0 2 | 3.2560 | 27.37 | 2 | 197.0 | 2.6 | 40.5 | 3.1 |
| 4 0 0 | 3.2343 | 27.56 | 2 | 515.1 | 17.8 | 109.8 | 22.7 |
| 2 1 −4 | 3.2112 | 27.76 | 4 | 252.2 | 8.4 | 46.6 | 8.1 |
| 3 0 −4 | 3.1964 | 27.89 | 2 | 167.3 | 1.8 | 36.1 | 2.4 |
| 2 2 1 | 3.1769 | 28.06 | 4 | 579.8 | 43.3 | 113.5 | 46.9 |
| 0 1 4 | 3.1730 | 28.10 | 4 | 115.3 | 1.7 | 32.8 | 3.9 |
| 1 0 4 | 3.1224 | 28.57 | 2 | 113.5 | 0.8 | 42.8 | 3.2 |
| 4 0 −3 | 3.1131 | 28.65 | 2 | 312.1 | 6.0 | 57.7 | 5.8 |
| 4 1 −2 | 3.0705 | 29.06 | 4 | 98.7 | 1.2 | 26.7 | 2.4 |
| 1 2 −3 | 3.0644 | 29.12 | 4 | 145.2 | 2.5 | 22.7 | 1.7 |
| 3 1 2 | 3.0127 | 29.63 | 4 | 139.2 | 2.2 | 11.7 | 0.4 |
| 0 2 3 | 3.0102 | 29.65 | 4 | 196.9 | 4.4 | 31.4 | 3.2 |
| 4 1 0 | 2.9954 | 29.80 | 4 | 143.0 | 2.3 | 18.9 | 1.2 |
| 3 2 −1 | 2.9808 | 29.95 | 4 | 136.5 | 2.1 | 31.6 | 3.2 |
| 4 0 1 | 2.9625 | 30.14 | 2 | 605.9 | 20.3 | 110.9 | 19.6 |
| 2 2 −3 | 2.9544 | 30.23 | 4 | 953.7 | 100.0 | 177.9 | 100.0 |
| 3 2 −2 | 2.9067 | 30.74 | 4 | 123.0 | 1.6 | 32.2 | 3.2 |
| 1 1 4 | 2.9059 | 30.74 | 4 | 52.1 | 0.3 | 30.3 | 2.8 |
| 2 2 2 | 2.8713 | 31.12 | 4 | 383.1 | 15.2 | 62.6 | 11.7 |
| 2 0 −5 | 2.8686 | 31.15 | 2 | 331.0 | 5.6 | 49.2 | 3.6 |
| 1 2 3 | 2.8152 | 31.76 | 4 | 209.5 | 4.3 | 44.9 | 5.8 |
| 4 0 −4 | 2.8107 | 31.81 | 2 | 580.7 | 16.6 | 113.5 | 18.5 |
| 0 0 5 | 2.7689 | 32.30 | 2 | 383.7 | 7.0 | 78.2 | 8.5 |
| 2 0 4 | 2.7357 | 32.71 | 2 | 421.6 | 8.2 | 53.6 | 3.9 |
| 1 1 −5 | 2.7131 | 32.99 | 4 | 479.0 | 20.9 | 61.1 | 10.0 |
| 5 0 −2 | 2.6975 | 33.19 | 2 | 173.9 | 1.4 | 49.8 | 3.3 |
| 1 2 −4 | 2.6752 | 33.47 | 4 | 98.3 | 0.9 | 36.8 | 3.5 |
| 4 0 2 | 2.6471 | 33.84 | 2 | 632.8 | 17.3 | 104.2 | 13.9 |
| 2 2 −4 | 2.6304 | 34.06 | 4 | 331.8 | 9.4 | 53.1 | 7.1 |
| 3 1 3 | 2.6162 | 34.25 | 4 | 207.5 | 3.6 | 42.3 | 4.5 |
| 0 2 4 | 2.6093 | 34.34 | 4 | 323.1 | 8.7 | 67.0 | 11.2 |
| 1 3 −1 | 2.5771 | 34.78 | 4 | 208.5 | 3.5 | 37.2 | 3.4 |
| 3 1 −5 | 2.5748 | 34.82 | 4 | 173.0 | 2.4 | 28.3 | 1.9 |
| 1 0 5 | 2.5582 | 35.05 | 2 | 249.1 | 2.5 | 51.2 | 3.1 |
| 5 1 −2 | 2.5542 | 35.11 | 4 | 194.6 | 3.0 | 32.1 | 2.5 |
| 4 2 −2 | 2.5514 | 35.15 | 4 | 222.0 | 3.9 | 40.6 | 3.9 |
| 2 2 3 | 2.5487 | 35.18 | 4 | 419.8 | 13.9 | 69.9 | 11.6 |
| 3 2 2 | 2.5179 | 35.63 | 4 | 175.0 | 2.4 | 39.7 | 3.7 |
| 4 2 0 | 2.5078 | 35.78 | 4 | 110.7 | 0.9 | 33.3 | 2.6 |
| 1 3 −2 | 2.4774 | 36.23 | 4 | 79.4 | 0.5 | 32.8 | 2.4 |
| 5 1 −3 | 2.4772 | 36.23 | 4 | 208.1 | 3.2 | 34.0 | 2.6 |
| 2 3 −1 | 2.4603 | 36.49 | 4 | 73.1 | 0.4 | 31.7 | 2.2 |
| 5 1 0 | 2.4602 | 36.49 | 4 | 105.9 | 0.8 | 44.1 | 4.3 |
| 4 2 −3 | 2.4501 | 36.65 | 4 | 151.7 | 1.7 | 48.8 | 5.3 |
| 5 0 1 | 2.4183 | 37.15 | 2 | 229.6 | 1.9 | 44.6 | 2.1 |
| 1 3 2 | 2.3833 | 37.71 | 4 | 291.9 | 5.8 | 36.1 | 2.7 |
| 4 2 1 | 2.3746 | 37.86 | 4 | 264.6 | 4.7 | 40.7 | 3.5 |
| 5 1 −4 | 2.3371 | 38.49 | 4 | 364.2 | 8.6 | 48.8 | 4.8 |
| 2 2 −5 | 2.3254 | 38.69 | 4 | 303.6 | 5.9 | 48.2 | 4.7 |
| 5 1 1 | 2.3134 | 38.90 | 4 | 262.4 | 4.4 | 36.3 | 2.6 |
| 1 1 −6 | 2.2944 | 39.23 | 4 | 221.2 | 3.0 | 40.9 | 3.3 |
| 3 3 −1 | 2.2834 | 39.43 | 4 | 421.6 | 10.9 | 36.4 | 2.6 |
| 0 2 5 | 2.2714 | 39.65 | 4 | 233.2 | 3.3 | 48.3 | 4.5 |
| 6 0 −2 | 2.2553 | 39.94 | 2 | 388.5 | 4.5 | 38.5 | 1.4 |
| 2 2 4 | 2.2529 | 39.99 | 4 | 391.7 | 9.2 | 53.5 | 5.4 |
| 5 0 −5 | 2.2486 | 40.07 | 2 | 267.6 | 2.1 | 53.5 | 2.7 |
| 5 2 −1 | 2.2272 | 40.47 | 4 | 162.8 | 1.5 | 37.7 | 2.6 |
| 4 0 −6 | 2.2104 | 40.79 | 2 | 617.9 | 10.9 | 98.9 | 8.9 |
| 1 3 3 | 2.2063 | 40.87 | 4 | 269.9 | 4.1 | 32.2 | 1.9 |
| 4 2 2 | 2.2026 | 40.94 | 4 | 400.3 | 9.1 | 56.0 | 5.7 |
| 6 1 −2 | 2.1696 | 41.59 | 4 | 145.1 | 1.2 | 34.4 | 2.1 |
| 5 1 2 | 2.1374 | 42.25 | 4 | 220.1 | 2.6 | 22.9 | 0.9 |
| 1 3 −4 | 2.1370 | 42.26 | 4 | 205.4 | 2.2 | 25.8 | 1.1 |
| 4 0 4 | 2.0781 | 43.52 | 2 | 224.5 | 1.2 | 51.8 | 2.2 |
| 2 0 −7 | 2.0690 | 43.72 | 2 | 203.9 | 1.0 | 65.9 | 3.5 |
| 2 2 −6 | 2.0596 | 43.93 | 4 | 175.9 | 1.5 | 38.7 | 2.4 |
| 2 2 5 | 1.9978 | 45.36 | 4 | 418.8 | 7.9 | 89.5 | 12.1 |
| 0 2 6 | 1.9951 | 45.42 | 4 | 218.6 | 2.1 | 56.7 | 4.8 |
| 0 4 0 | 1.9857 | 45.65 | 2 | 970.1 | 20.9 | 188.2 | 26.5 |
| 4 0 −7 | 1.9635 | 46.20 | 2 | 291.4 | 1.8 | 70.3 | 3.6 |
| 6 2 −2 | 1.9612 | 46.25 | 4 | 707.5 | 21.5 | 128.5 | 24.1 |
| 1 3 −5 | 1.9512 | 46.50 | 4 | 343.5 | 5.0 | 42.7 | 2.6 |
| 6 2 −3 | 1.9375 | 46.85 | 4 | 496.7 | 10.3 | 100.7 | 14.5 |
| 3 3 3 | 1.9142 | 47.46 | 4 | 195.3 | 1.5 | 42.6 | 2.5 |
| 6 2 −4 | 1.8790 | 48.40 | 4 | 159.7 | 1.0 | 39.9 | 2.2 |
| 1 0 7 | 1.8745 | 48.53 | 2 | 195.8 | 0.7 | 56.8 | 2.2 |
| 6 0 −6 | 1.8738 | 48.55 | 2 | 320.2 | 2.0 | 71.9 | 3.5 |
| 4 0 5 | 1.8517 | 49.16 | 2 | 327.5 | 2.0 | 68.1 | 3.1 |
| 4 2 4 | 1.8412 | 49.46 | 4 | 225.8 | 1.9 | 63.9 | 5.3 |
| 2 2 −7 | 1.8349 | 49.64 | 4 | 252.9 | 2.3 | 55.4 | 4.0 |
| 1 1 7 | 1.8244 | 49.95 | 4 | 244.3 | 2.2 | 30.8 | 1.2 |
| 6 2 1 | 1.8155 | 50.21 | 4 | 126.9 | 0.6 | 55.1 | 3.9 |
| 2 0 −8 | 1.8098 | 50.38 | 2 | 385.3 | 2.6 | 68.2 | 2.9 |
| 5 3 −4 | 1.7964 | 50.78 | 4 | 276.3 | 2.7 | 38.8 | 1.9 |
| 2 0 7 | 1.7528 | 52.14 | 2 | 336.7 | 1.9 | 69.9 | 2.9 |
| 0 0 8 | 1.7306 | 52.86 | 2 | 413.6 | 2.7 | 73.3 | 3.1 |
| 0 4 4 | 1.7224 | 53.13 | 4 | 211.8 | 1.4 | 72.0 | 6.0 |
| 6 2 2 | 1.7182 | 53.27 | 4 | 234.4 | 1.7 | 70.4 | 5.7 |
| 4 4 −2 | 1.7054 | 53.70 | 4 | 123.2 | 0.5 | 45.0 | 2.3 |
| 6 2 −6 | 1.6947 | 54.07 | 4 | 94.0 | 0.3 | 42.9 | 2.1 |
| 4 4 0 | 1.6922 | 54.16 | 4 | 301.4 | 2.7 | 80.6 | 7.3 |
| 8 0 −3 | 1.6888 | 54.27 | 2 | 161.5 | 0.4 | 60.4 | 2.0 |
| 8 0 −2 | 1.6885 | 54.29 | 2 | 244.3 | 0.9 | 60.4 | 2.0 |
| 4 4 −3 | 1.6741 | 54.79 | 4 | 184.5 | 1.0 | 43.2 | 2.1 |
| 8 0 −1 | 1.6635 | 55.17 | 2 | 282.0 | 1.1 | 64.4 | 2.3 |
| 4 4 1 | 1.6495 | 55.68 | 4 | 368.7 | 3.8 | 82.6 | 7.3 |
| 2 2 −8 | 1.6469 | 55.77 | 4 | 315.0 | 2.8 | 59.3 | 3.8 |
| 4 4 −4 | 1.6218 | 56.71 | 4 | 360.6 | 3.5 | 84.5 | 7.5 |
| 8 0 −5 | 1.6188 | 56.83 | 2 | 441.8 | 2.6 | 95.3 | 4.7 |
| 0 4 5 | 1.6137 | 57.03 | 4 | 256.0 | 1.8 | 62.8 | 4.1 |
| 4 4 2 | 1.5885 | 58.02 | 4 | 388.5 | 3.9 | 72.9 | 5.4 |
| 6 2 −7 | 1.5884 | 58.02 | 4 | 308.8 | 2.5 | 82.0 | 6.8 |
| 7 1 −7 | 1.5743 | 58.59 | 4 | 371.1 | 3.5 | 56.7 | 3.2 |
| 8 0 1 | 1.5544 | 59.41 | 2 | 355.6 | 1.5 | 72.2 | 2.5 |
| 3 5 −1 | 1.4984 | 61.87 | 4 | 312.7 | 2.2 | 36.4 | 1.2 |
| 5 4 −5 | 1.4884 | 62.33 | 4 | 201.7 | 0.9 | 47.4 | 2.0 |
| 4 4 −6 | 1.4772 | 62.86 | 4 | 432.9 | 4.0 | 82.2 | 6.0 |
| 2 4 −7 | 1.4326 | 65.05 | 4 | 141.3 | 0.4 | 51.1 | 2.2 |
| 5 2 −9 | 1.4319 | 65.09 | 4 | 196.8 | 0.8 | 55.7 | 2.6 |
| 8 0 3 | 1.4029 | 66.61 | 2 | 290.5 | 0.8 | 73.1 | 2.2 |
| 4 4 −7 | 1.3962 | 66.97 | 4 | 198.0 | 0.7 | 55.9 | 2.6 |
| 7 3 −7 | 1.3732 | 68.24 | 4 | 313.1 | 1.8 | 51.0 | 2.1 |
| 7 2 4 | 1.3717 | 68.33 | 4 | 174.7 | 0.5 | 50.7 | 2.0 |
| 6 4 −6 | 1.3628 | 68.83 | 4 | 224.9 | 0.9 | 55.1 | 2.4 |
| 2 2 −10 | 1.3566 | 69.20 | 4 | 153.2 | 0.4 | 51.0 | 2.0 |

### Limits

As a test, six supercells were drawn from the harmonic phonons' own distribution of displacements, with zero-point motion. This is the rms force that the harmonic constants miss in them, as a share of the whole, at the first of 100, 300 and 600 K where it passes 40%. A large share need not shift an element's mean frequency much.

| T (K) | All atoms of S369 | Mn | Br | Sr | Cs | Hg | Pb |
| --- | --- | --- | --- | --- | --- | --- | --- |
| 300 | 46% | 41% | 44% | 36% | 59% | 55% | 36% |

Texture, absorption, anomalous scattering and diffuse scattering are left out. The peaks' angles have no error bar, since the learned potential's relaxed structure is too far from DFT's for their lines to be compared. No thermal expansion could be calculated for S369, so its cell is the static one, and a warm sample's lines would shift. The neutron pattern is the nuclei's alone, with no magnetic lines. Neutrons are strongly absorbed by natural Hg, and that absorption is left out. For these phonons DFT's structure of S369 was relaxed afresh in the learned potential, which changed it by −1.3% in volume and up to 0.83 Å in an atom's place. Only the thermal motion and expansion come from the result, which can differ from the search's structure too. In the learned potential S369 doesn't keep DFT's structure (Pm). Relaxed and then shaken, it falls by a further 1.4 meV per atom to a distorted one (P1), and its phonons are those of that structure. With the force constants interpolated between the supercell's own wave vectors, S369 has imaginary modes down to 0.16i THz, which are left out of any sum that meets them. At q = (2/9, 4/9, −4/9) in the conventional cell's reciprocal axes, interpolation gives 0.16i THz, and a supercell that holds that wave vector gives 0.06i THz. That is too slight to show an instability. In S369 46% of the rms force at 300 K isn't harmonic, so its values at that temperature and above are rough. No separate long-range electric term is added to the phonons, so the splitting of longitudinal from transverse optical modes is missing at Γ and rough near it. Fluorescence from Mn would raise the background at this wavelength (copper Kα₁).

## Local structure and the atoms' vibrations of polymorph S369

The phonons here are calculated in the learned interatomic potential that was used for the structure search.

Total scattering and X-ray absorption fine structure see distances between atoms, blurred by vibration. Neighbours tend to move together, so the blur is less than their separate motions would give. For two atoms joined by the unit vector d, the mean square relative displacement is σ² = d·U₁·d + d·U₂·d − 2⟨(d·u₁)(d·u₂)⟩, where U is an atom's own mean square displacement and the last term is summed over all the phonons with their phases.

### Polymorph S369

The phonons are the learned potential's, from a supercell of 200 atoms and a mesh of 10×6×6 wave vectors. Distances are those of its static structure, with no thermal expansion.

#### Near contacts

Each row is a set of contacts that symmetry makes equal, in the first shell of its two elements. Two elements are listed if their shortest distance is within 1.25 times the larger of their nearest-neighbour distances. A shell ends at the widest gap in their distances that begins within 1.35 times the shortest. σ² is in Å². The last column is the share of the two atoms' separate motion at 300 K that their moving together removes.

| Pair | Length (Å) | In the primitive cell | σ² at 20 K | σ² at 100 K | σ² at 200 K | σ² at 300 K | σ² at 450 K | σ² at 600 K | Correlation |
| --- | --- | --- | --- | --- | --- | --- | --- | --- | --- |
| Mn–Br | 2.620 | 1 | 0.0030 | 0.0039 | 0.0061 | 0.0087 | 0.0127 | 0.0167 | 83% |
| Mn–Br | 2.621 | 1 | 0.0032 | 0.0043 | 0.0069 | 0.0098 | 0.0144 | 0.0190 | 78% |
| Mn–Br | 2.643 | 1 | 0.0031 | 0.0042 | 0.0068 | 0.0097 | 0.0142 | 0.0188 | 82% |
| Mn–Br | 2.667 | 1 | 0.0034 | 0.0047 | 0.0077 | 0.0110 | 0.0162 | 0.0215 | 81% |
| Mn–Br | 2.674 | 1 | 0.0034 | 0.0047 | 0.0078 | 0.0112 | 0.0165 | 0.0219 | 80% |
| Mn–Br | 2.693 | 1 | 0.0039 | 0.0058 | 0.0100 | 0.0145 | 0.0214 | 0.0283 | 77% |
| Mn–Br | 2.719 | 1 | 0.0039 | 0.0060 | 0.0102 | 0.0148 | 0.0219 | 0.0290 | 73% |
| Mn–Br | 2.725 | 1 | 0.0039 | 0.0059 | 0.0102 | 0.0148 | 0.0219 | 0.0290 | 75% |
| Mn–Br | 2.736 | 1 | 0.0042 | 0.0067 | 0.0117 | 0.0170 | 0.0252 | 0.0334 | 70% |
| Mn–Br | 2.739 | 1 | 0.0038 | 0.0059 | 0.0102 | 0.0148 | 0.0218 | 0.0289 | 68% |
| Mn–Br | 2.743 | 1 | 0.0040 | 0.0065 | 0.0113 | 0.0165 | 0.0244 | 0.0324 | 71% |
| Mn–Br | 2.761 | 1 | 0.0042 | 0.0068 | 0.0119 | 0.0174 | 0.0257 | 0.0341 | 72% |
| Sr–Br | 2.955 | 1 | 0.0026 | 0.0035 | 0.0058 | 0.0083 | 0.0121 | 0.0160 | 87% |
| Sr–Br | 2.965 | 1 | 0.0027 | 0.0037 | 0.0060 | 0.0087 | 0.0128 | 0.0169 | 85% |
| Sr–Br | 2.969 | 1 | 0.0027 | 0.0038 | 0.0062 | 0.0089 | 0.0131 | 0.0174 | 84% |
| Sr–Br | 2.969 | 1 | 0.0027 | 0.0039 | 0.0064 | 0.0093 | 0.0136 | 0.0181 | 82% |
| Sr–Br | 2.971 | 1 | 0.0026 | 0.0037 | 0.0060 | 0.0086 | 0.0127 | 0.0168 | 81% |
| Sr–Br | 2.973 | 1 | 0.0027 | 0.0037 | 0.0061 | 0.0087 | 0.0128 | 0.0169 | 85% |
| Sr–Br | 2.983 | 1 | 0.0028 | 0.0041 | 0.0070 | 0.0100 | 0.0148 | 0.0196 | 86% |
| Sr–Br | 2.986 | 1 | 0.0028 | 0.0039 | 0.0066 | 0.0094 | 0.0139 | 0.0184 | 79% |
| Sr–Br | 2.988 | 1 | 0.0027 | 0.0038 | 0.0063 | 0.0091 | 0.0134 | 0.0177 | 79% |
| Sr–Br | 2.995 | 1 | 0.0028 | 0.0040 | 0.0068 | 0.0098 | 0.0144 | 0.0191 | 84% |
| Sr–Br | 3.002 | 1 | 0.0029 | 0.0041 | 0.0069 | 0.0100 | 0.0147 | 0.0195 | 82% |
| Sr–Br | 3.026 | 1 | 0.0030 | 0.0043 | 0.0073 | 0.0106 | 0.0156 | 0.0207 | 82% |
| Cs–Br | 3.470 | 1 | 0.0038 | 0.0073 | 0.0134 | 0.0197 | 0.0293 | 0.0390 | 81% |
| Cs–Br | 3.534 | 1 | 0.0043 | 0.0090 | 0.0167 | 0.0248 | 0.0369 | 0.0491 | 70% |
| Cs–Br | 3.556 | 1 | 0.0044 | 0.0103 | 0.0194 | 0.0288 | 0.0430 | 0.0572 | 61% |
| Cs–Br | 3.562 | 1 | 0.0051 | 0.0123 | 0.0234 | 0.0348 | 0.0519 | 0.0691 | 78% |
| Cs–Br | 3.576 | 1 | 0.0044 | 0.0098 | 0.0184 | 0.0273 | 0.0407 | 0.0542 | 65% |
| Cs–Br | 3.608 | 1 | 0.0054 | 0.0129 | 0.0246 | 0.0365 | 0.0546 | 0.0727 | 78% |
| Cs–Br | 3.610 | 1 | 0.0046 | 0.0101 | 0.0191 | 0.0283 | 0.0422 | 0.0562 | 64% |
| Cs–Br | 3.613 | 1 | 0.0048 | 0.0105 | 0.0199 | 0.0295 | 0.0440 | 0.0586 | 61% |
| Cs–Br | 3.613 | 1 | 0.0053 | 0.0130 | 0.0248 | 0.0368 | 0.0550 | 0.0733 | 64% |
| Cs–Br | 3.625 | 1 | 0.0052 | 0.0136 | 0.0261 | 0.0388 | 0.0580 | 0.0773 | 58% |
| Cs–Br | 3.626 | 1 | 0.0055 | 0.0138 | 0.0265 | 0.0394 | 0.0588 | 0.0783 | 62% |
| Cs–Br | 3.647 | 1 | 0.0049 | 0.0118 | 0.0224 | 0.0332 | 0.0496 | 0.0660 | 47% |
| Cs–Br | 3.649 | 1 | 0.0061 | 0.0161 | 0.0309 | 0.0461 | 0.0689 | 0.0917 | 63% |
| Cs–Br | 3.651 | 1 | 0.0051 | 0.0127 | 0.0243 | 0.0361 | 0.0540 | 0.0719 | 55% |
| Cs–Br | 3.655 | 1 | 0.0056 | 0.0139 | 0.0266 | 0.0396 | 0.0591 | 0.0787 | 68% |
| Cs–Br | 3.657 | 1 | 0.0059 | 0.0150 | 0.0289 | 0.0430 | 0.0643 | 0.0856 | 76% |
| Cs–Br | 3.658 | 1 | 0.0056 | 0.0139 | 0.0266 | 0.0396 | 0.0591 | 0.0787 | 60% |
| Cs–Br | 3.667 | 1 | 0.0055 | 0.0147 | 0.0282 | 0.0419 | 0.0626 | 0.0834 | 52% |
| Cs–Br | 3.672 | 1 | 0.0053 | 0.0135 | 0.0258 | 0.0384 | 0.0574 | 0.0764 | 64% |
| Cs–Br | 3.690 | 1 | 0.0056 | 0.0141 | 0.0271 | 0.0403 | 0.0603 | 0.0803 | 57% |
| Cs–Br | 3.705 | 1 | 0.0054 | 0.0142 | 0.0272 | 0.0404 | 0.0604 | 0.0805 | 48% |
| Cs–Br | 3.708 | 1 | 0.0066 | 0.0180 | 0.0348 | 0.0519 | 0.0777 | 0.1035 | 55% |
| Cs–Br | 3.712 | 1 | 0.0074 | 0.0215 | 0.0419 | 0.0625 | 0.0936 | 0.1246 | 63% |
| Cs–Br | 3.713 | 1 | 0.0061 | 0.0158 | 0.0304 | 0.0452 | 0.0676 | 0.0900 | 58% |
| Cs–Br | 3.716 | 1 | 0.0069 | 0.0213 | 0.0415 | 0.0619 | 0.0927 | 0.1235 | 45% |
| Cs–Br | 3.717 | 1 | 0.0061 | 0.0159 | 0.0305 | 0.0454 | 0.0679 | 0.0905 | 46% |
| Cs–Br | 3.720 | 1 | 0.0069 | 0.0194 | 0.0377 | 0.0562 | 0.0840 | 0.1119 | 72% |
| Cs–Br | 3.724 | 1 | 0.0060 | 0.0157 | 0.0302 | 0.0450 | 0.0673 | 0.0896 | 52% |
| Cs–Br | 3.748 | 1 | 0.0058 | 0.0156 | 0.0300 | 0.0447 | 0.0669 | 0.0891 | 39% |
| Cs–Br | 3.752 | 1 | 0.0092 | 0.0307 | 0.0601 | 0.0898 | 0.1345 | 0.1793 | 55% |
| Cs–Br | 3.754 | 1 | 0.0065 | 0.0181 | 0.0350 | 0.0522 | 0.0781 | 0.1041 | 53% |
| Cs–Br | 3.756 | 1 | 0.0075 | 0.0221 | 0.0431 | 0.0643 | 0.0962 | 0.1281 | 45% |
| Cs–Br | 3.757 | 1 | 0.0070 | 0.0199 | 0.0386 | 0.0575 | 0.0860 | 0.1146 | 47% |
| Cs–Br | 3.766 | 1 | 0.0065 | 0.0179 | 0.0345 | 0.0515 | 0.0770 | 0.1025 | 47% |
| Cs–Br | 3.768 | 1 | 0.0064 | 0.0175 | 0.0339 | 0.0505 | 0.0756 | 0.1007 | 45% |
| Cs–Br | 3.771 | 1 | 0.0059 | 0.0154 | 0.0296 | 0.0441 | 0.0660 | 0.0879 | 43% |
| Cs–Br | 3.782 | 1 | 0.0067 | 0.0193 | 0.0374 | 0.0558 | 0.0834 | 0.1112 | 38% |
| Cs–Br | 3.787 | 1 | 0.0077 | 0.0232 | 0.0452 | 0.0675 | 0.1010 | 0.1345 | 43% |
| Cs–Br | 3.788 | 1 | 0.0068 | 0.0196 | 0.0381 | 0.0568 | 0.0849 | 0.1132 | 32% |
| Cs–Br | 3.789 | 1 | 0.0080 | 0.0243 | 0.0475 | 0.0709 | 0.1061 | 0.1413 | 52% |
| Cs–Br | 3.793 | 1 | 0.0076 | 0.0225 | 0.0439 | 0.0655 | 0.0980 | 0.1305 | 44% |
| Cs–Br | 3.795 | 1 | 0.0088 | 0.0282 | 0.0553 | 0.0826 | 0.1236 | 0.1647 | 47% |
| Cs–Br | 3.807 | 1 | 0.0084 | 0.0263 | 0.0514 | 0.0767 | 0.1148 | 0.1530 | 37% |
| Cs–Br | 3.808 | 1 | 0.0064 | 0.0185 | 0.0358 | 0.0533 | 0.0797 | 0.1062 | 36% |
| Cs–Br | 3.816 | 1 | 0.0069 | 0.0195 | 0.0377 | 0.0563 | 0.0842 | 0.1121 | 44% |
| Cs–Br | 3.817 | 1 | 0.0073 | 0.0216 | 0.0421 | 0.0628 | 0.0939 | 0.1251 | 42% |
| Cs–Br | 3.820 | 1 | 0.0107 | 0.0401 | 0.0791 | 0.1183 | 0.1772 | 0.2361 | 21% |
| Cs–Br | 3.822 | 1 | 0.0063 | 0.0183 | 0.0355 | 0.0529 | 0.0791 | 0.1054 | 31% |
| Cs–Br | 3.834 | 1 | 0.0151 | 0.0589 | 0.1166 | 0.1746 | 0.2617 | 0.3488 | 28% |
| Cs–Br | 3.835 | 1 | 0.0068 | 0.0193 | 0.0374 | 0.0558 | 0.0835 | 0.1112 | 43% |
| Cs–Br | 3.837 | 1 | 0.0074 | 0.0219 | 0.0426 | 0.0635 | 0.0950 | 0.1266 | 43% |
| Cs–Br | 3.888 | 1 | 0.0066 | 0.0194 | 0.0377 | 0.0561 | 0.0840 | 0.1119 | 24% |
| Cs–Br | 3.891 | 1 | 0.0140 | 0.0539 | 0.1066 | 0.1596 | 0.2392 | 0.3188 | 17% |
| Cs–Br | 3.894 | 1 | 0.0149 | 0.0578 | 0.1144 | 0.1712 | 0.2566 | 0.3420 | 54% |
| Cs–Br | 3.902 | 1 | 0.0089 | 0.0297 | 0.0583 | 0.0871 | 0.1305 | 0.1738 | 24% |
| Cs–Br | 3.903 | 1 | 0.0080 | 0.0259 | 0.0505 | 0.0755 | 0.1130 | 0.1506 | 18% |
| Cs–Br | 3.907 | 1 | 0.0088 | 0.0298 | 0.0585 | 0.0874 | 0.1309 | 0.1744 | 23% |
| Cs–Br | 3.910 | 1 | 0.0078 | 0.0237 | 0.0461 | 0.0689 | 0.1031 | 0.1373 | 27% |
| Cs–Br | 3.925 | 1 | 0.0098 | 0.0331 | 0.0651 | 0.0973 | 0.1457 | 0.1941 | 38% |
| Cs–Br | 3.931 | 1 | 0.0082 | 0.0268 | 0.0523 | 0.0782 | 0.1170 | 0.1559 | 17% |
| Cs–Br | 3.944 | 1 | 0.0110 | 0.0395 | 0.0777 | 0.1163 | 0.1742 | 0.2322 | 42% |
| Cs–Br | 3.949 | 1 | 0.0092 | 0.0300 | 0.0588 | 0.0878 | 0.1315 | 0.1752 | 21% |
| Cs–Br | 3.996 | 1 | 0.0095 | 0.0315 | 0.0619 | 0.0925 | 0.1385 | 0.1846 | 18% |
| Cs–Br | 4.041 | 1 | 0.0190 | 0.0780 | 0.1549 | 0.2320 | 0.3478 | 0.4636 | −1% |
| Cs–Br | 4.085 | 1 | 0.0109 | 0.0389 | 0.0765 | 0.1145 | 0.1715 | 0.2285 | 0% |
| Cs–Br | 4.104 | 1 | 0.0124 | 0.0458 | 0.0904 | 0.1353 | 0.2027 | 0.2702 | −11% |
| Cs–Br | 4.122 | 1 | 0.0113 | 0.0419 | 0.0827 | 0.1237 | 0.1853 | 0.2470 | −5% |
| Cs–Br | 4.156 | 1 | 0.0115 | 0.0410 | 0.0808 | 0.1209 | 0.1812 | 0.2415 | −3% |
| Cs–Br | 4.170 | 1 | 0.0105 | 0.0370 | 0.0728 | 0.1088 | 0.1630 | 0.2172 | −3% |
| Cs–Br | 4.191 | 1 | 0.0115 | 0.0412 | 0.0812 | 0.1215 | 0.1820 | 0.2426 | −3% |
| Cs–Br | 4.249 | 1 | 0.0215 | 0.0912 | 0.1812 | 0.2715 | 0.4070 | 0.5426 | −36% |
| Cs–Br | 4.257 | 1 | 0.0153 | 0.0597 | 0.1182 | 0.1769 | 0.2651 | 0.3534 | −22% |
| Cs–Br | 4.263 | 1 | 0.0097 | 0.0338 | 0.0663 | 0.0992 | 0.1485 | 0.1979 | 15% |
| Cs–Br | 4.269 | 1 | 0.0141 | 0.0538 | 0.1065 | 0.1594 | 0.2388 | 0.3184 | −20% |
| Cs–Br | 4.287 | 1 | 0.0188 | 0.0781 | 0.1550 | 0.2321 | 0.3479 | 0.4638 | −21% |
| Cs–Br | 4.362 | 1 | 0.0393 | 0.1791 | 0.3570 | 0.5352 | 0.8026 | 1.0700 | −33% |
| Cs–Br | 4.395 | 1 | 0.0157 | 0.0633 | 0.1254 | 0.1878 | 0.2815 | 0.3752 | −24% |
| Cs–Br | 4.395 | 1 | 0.0449 | 0.2074 | 0.4137 | 0.6202 | 0.9301 | 1.2401 | −49% |
| Hg–Br | 2.553 | 1 | 0.0018 | 0.0023 | 0.0037 | 0.0053 | 0.0078 | 0.0103 | 94% |
| Hg–Br | 2.593 | 1 | 0.0020 | 0.0029 | 0.0049 | 0.0070 | 0.0104 | 0.0137 | 90% |
| Hg–Br | 2.711 | 1 | 0.0026 | 0.0047 | 0.0084 | 0.0123 | 0.0182 | 0.0242 | 89% |
| Hg–Br | 2.737 | 1 | 0.0028 | 0.0059 | 0.0109 | 0.0160 | 0.0238 | 0.0317 | 87% |
| Hg–Br | 3.367 | 1 | 0.0108 | 0.0411 | 0.0811 | 0.1214 | 0.1819 | 0.2425 | 0% |
| Hg–Br | 3.378 | 1 | 0.0093 | 0.0338 | 0.0666 | 0.0996 | 0.1492 | 0.1989 | 11% |
| Pb–Br | 2.816 | 1 | 0.0023 | 0.0035 | 0.0061 | 0.0089 | 0.0131 | 0.0174 | 87% |
| Pb–Br | 2.856 | 1 | 0.0025 | 0.0042 | 0.0074 | 0.0108 | 0.0160 | 0.0213 | 83% |
| Pb–Br | 2.871 | 1 | 0.0023 | 0.0039 | 0.0068 | 0.0099 | 0.0146 | 0.0194 | 84% |
| Pb–Br | 2.905 | 1 | 0.0027 | 0.0047 | 0.0085 | 0.0125 | 0.0185 | 0.0246 | 76% |
| Pb–Br | 2.930 | 1 | 0.0027 | 0.0046 | 0.0082 | 0.0121 | 0.0179 | 0.0238 | 77% |
| Pb–Br | 2.955 | 1 | 0.0027 | 0.0047 | 0.0084 | 0.0123 | 0.0183 | 0.0243 | 82% |
| Pb–Br | 2.957 | 1 | 0.0028 | 0.0048 | 0.0086 | 0.0126 | 0.0188 | 0.0249 | 82% |
| Pb–Br | 2.980 | 1 | 0.0033 | 0.0068 | 0.0127 | 0.0187 | 0.0279 | 0.0371 | 73% |
| Pb–Br | 2.992 | 1 | 0.0032 | 0.0064 | 0.0118 | 0.0174 | 0.0259 | 0.0345 | 74% |
| Pb–Br | 2.993 | 1 | 0.0032 | 0.0064 | 0.0117 | 0.0173 | 0.0258 | 0.0343 | 72% |
| Pb–Br | 3.005 | 1 | 0.0030 | 0.0054 | 0.0099 | 0.0145 | 0.0216 | 0.0287 | 77% |
| Pb–Br | 3.031 | 1 | 0.0033 | 0.0067 | 0.0124 | 0.0183 | 0.0272 | 0.0362 | 72% |
| Pb–Br | 3.054 | 1 | 0.0031 | 0.0061 | 0.0111 | 0.0164 | 0.0244 | 0.0324 | 66% |
| Pb–Br | 3.071 | 1 | 0.0030 | 0.0057 | 0.0104 | 0.0153 | 0.0227 | 0.0302 | 77% |
| Pb–Br | 3.093 | 1 | 0.0034 | 0.0074 | 0.0138 | 0.0205 | 0.0305 | 0.0406 | 55% |
| Pb–Br | 3.122 | 1 | 0.0036 | 0.0077 | 0.0144 | 0.0213 | 0.0318 | 0.0423 | 68% |
| Pb–Br | 3.163 | 1 | 0.0036 | 0.0075 | 0.0140 | 0.0206 | 0.0308 | 0.0409 | 73% |
| Pb–Br | 3.192 | 1 | 0.0038 | 0.0082 | 0.0153 | 0.0227 | 0.0339 | 0.0451 | 68% |

Where a shell is narrow, a measurement sees its thermal σ² and the static variance of its lengths added together. By kind, and split at any gap of over 0.2 Å, these are:

| Pair | Contacts in the primitive cell | Mean length (Å) | Static variance (Å²) | Thermal σ² at 20 K (Å²) | At 300 K | Range of lengths (Å) | Range of σ² at 300 K |
| --- | --- | --- | --- | --- | --- | --- | --- |
| Mn–Br | 12 | 2.695 | 0.0022 | 0.0037 | 0.0133 | 2.620 to 2.761 | 0.0087 to 0.0174 |
| Sr–Br | 12 | 2.982 | 0.0003 | 0.0028 | 0.0093 | 2.955 to 3.026 | 0.0083 to 0.0106 |
| Cs–Br | 78 | 3.842 | 0.0476 | 0.0091 | 0.0910 | 3.470 to 4.395 | 0.0197 to 0.6202 |
| Hg–Br from 2.55 Å | 4 | 2.648 | 0.0060 | 0.0023 | 0.0102 | 2.553 to 2.737 | 0.0053 to 0.0160 |
| Hg–Br from 3.37 Å | 2 | 3.373 | 0.0000 | 0.0101 | 0.1105 | 3.367 to 3.378 | 0.0996 to 0.1214 |
| Pb–Br | 18 | 2.999 | 0.0103 | 0.0030 | 0.0157 | 2.816 to 3.192 | 0.0089 to 0.0227 |

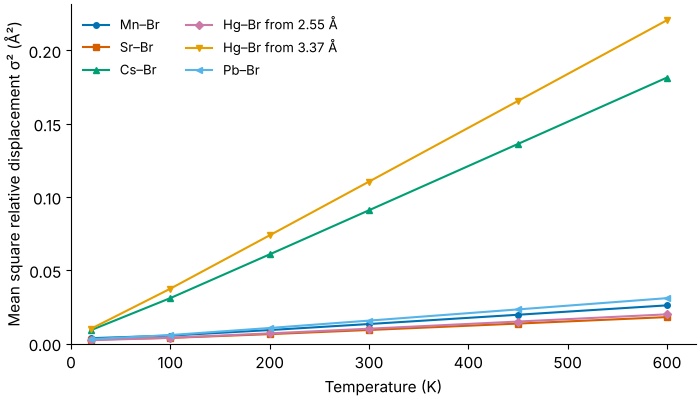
The mean σ² of each kind of near contact in S369. A stiff bond has a small value that rises slowly.

#### Pair distribution

Every pair within 13.5 Å adds a Gaussian of variance σ² at its distance. With ρᵢⱼ(r) the pairs of two elements per Å and per atom, each counted from both of its atoms, ρ the atoms per Å³ and w an element's weight, G(r) = Σ wᵢ·wⱼ·ρᵢⱼ(r)/(⟨w⟩²·r) − 4πr·ρ. Here ρ = 1/36.730. For X-rays w is taken as the atomic number, and for neutrons it is the natural element's scattering length in pymatgen's table. That length is negative for Mn, whose pairs with the other elements give negative peaks. At 300 K, in 1/Å²:

| r (Å) | X-rays | neutrons |
| --- | --- | --- |
| 1.20 | −0.41 | −0.41 |
| 1.30 | −0.44 | −0.44 |
| 1.40 | −0.48 | −0.48 |
| 1.50 | −0.51 | −0.51 |
| 1.60 | −0.55 | −0.55 |
| 1.70 | −0.58 | −0.58 |
| 1.80 | −0.62 | −0.62 |
| 1.90 | −0.65 | −0.65 |
| 2.00 | −0.68 | −0.68 |
| 2.10 | −0.72 | −0.72 |
| 2.20 | −0.75 | −0.75 |
| 2.30 | −0.78 | −0.79 |
| 2.40 | −0.77 | −0.79 |
| 2.50 | −0.51 | −0.65 |
| 2.60 | −0.20 | −0.69 |
| 2.70 | −0.11 | −0.75 |
| 2.80 | 0.18 | −0.14 |
| 2.90 | 0.68 | 0.84 |
| 3.00 | 0.74 | 1.13 |
| 3.10 | 0.13 | 0.35 |
| 3.20 | −0.37 | −0.32 |
| 3.30 | −0.48 | −0.47 |
| 3.40 | −0.24 | −0.27 |
| 3.50 | 0.22 | 0.20 |
| 3.60 | 0.71 | 0.82 |
| 3.70 | 1.04 | 1.37 |
| 3.80 | 1.12 | 1.64 |
| 3.90 | 0.94 | 1.55 |
| 4.00 | 0.59 | 1.19 |
| 4.10 | 0.21 | 0.73 |
| 4.20 | −0.09 | 0.31 |
| 4.30 | −0.27 | −0.05 |
| 4.40 | −0.34 | −0.30 |
| 4.50 | −0.30 | −0.46 |
| 4.60 | −0.19 | −0.51 |
| 4.70 | −0.07 | −0.51 |
| 4.80 | 0.00 | −0.49 |
| 4.90 | −0.02 | −0.50 |
| 5.00 | −0.13 | −0.55 |
| 5.10 | −0.26 | −0.62 |
| 5.20 | −0.36 | −0.66 |
| 5.30 | −0.41 | −0.65 |
| 5.40 | −0.43 | −0.63 |
| 5.50 | −0.43 | −0.60 |
| 5.60 | −0.38 | −0.55 |
| 5.70 | −0.30 | −0.43 |
| 5.80 | −0.18 | −0.22 |
| 5.90 | −0.09 | −0.01 |
| 6.00 | −0.07 | 0.04 |
| 6.10 | −0.06 | 0.01 |
| 6.20 | 0.06 | 0.09 |
| 6.30 | 0.28 | 0.32 |
| 6.40 | 0.52 | 0.60 |
| 6.50 | 0.68 | 0.83 |
| 6.60 | 0.73 | 0.94 |
| 6.70 | 0.67 | 0.90 |
| 6.80 | 0.51 | 0.75 |
| 6.90 | 0.31 | 0.53 |
| 7.00 | 0.09 | 0.29 |
| 7.10 | −0.11 | 0.08 |
| 7.20 | −0.26 | −0.09 |
| 7.30 | −0.37 | −0.21 |
| 7.40 | −0.41 | −0.28 |
| 7.50 | −0.40 | −0.29 |
| 7.60 | −0.32 | −0.24 |
| 7.70 | −0.21 | −0.15 |
| 7.80 | −0.10 | −0.04 |
| 7.90 | −0.03 | 0.03 |
| 8.00 | −0.01 | 0.04 |

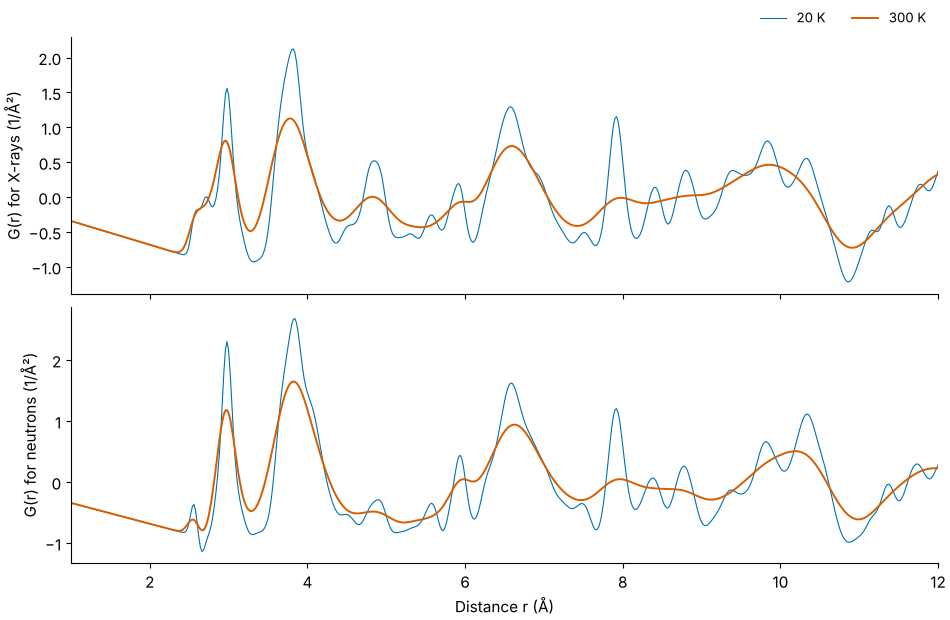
The reduced pair distribution function of S369 at 20 and 300 K, weighted for X-rays and for neutrons. The peaks' widths come from harmonic vibration alone, with no instrument's blur.

#### Kinetic energies and isotopes

An atom's kinetic energy K is half of its share of every mode's energy, and its mean force constant is its mass times its mean square angular frequency. K exceeds the classical 3kT/2 by an amount that, when hot, goes as the force constant over the mass, so among one element's sites the stiffest draws the heavy isotopes most. Modes too soft to count elsewhere are given their classical energy here. For a nominal isotope one unit heavier than the element's mean mass m, whether or not it has one, ln β = (K/kT − 3/2)/(m + 1), to first order in the mass. For the first site below at 300 K that is (40.428/25.852 − 1.5)/(54.94 + 1) = 1.14×10⁻³. Between two phases at equilibrium the difference of their 1000 ln β is the vibrational part of the fractionation, per thousand. In the heaviest elements the nucleus's size matters more.

| Element | Atoms | Nearest neighbour (Å) | K at 20 K (meV) | K at 300 K | K at 600 K | Force constant (N/m) | 1000 ln β at 300 K | At 600 K |
| --- | --- | --- | --- | --- | --- | --- | --- | --- |
| Mn | 1 | 2.620 | 13.249 | 40.428 | 78.388 | 73 | 1.14 | 0.29 |
| Mn | 1 | 2.643 | 13.279 | 40.490 | 78.420 | 75 | 1.18 | 0.30 |
| Br | 1 | 2.621 | 7.604 | 39.390 | 77.864 | 39 | 0.29 | 0.07 |
| Br | 1 | 2.593 | 9.519 | 39.710 | 78.025 | 60 | 0.45 | 0.11 |
| Br | 1 | 2.980 | 6.753 | 39.257 | 77.797 | 31 | 0.23 | 0.06 |
| Br | 1 | 2.693 | 7.573 | 39.355 | 77.846 | 37 | 0.28 | 0.07 |
| Br | 1 | 2.816 | 7.960 | 39.432 | 77.885 | 42 | 0.31 | 0.08 |
| Br | 1 | 2.674 | 8.306 | 39.471 | 77.904 | 44 | 0.33 | 0.08 |
| Br | 1 | 2.856 | 7.636 | 39.373 | 77.855 | 38 | 0.28 | 0.07 |
| Br | 1 | 2.871 | 7.942 | 39.478 | 77.908 | 45 | 0.33 | 0.08 |
| Br | 1 | 3.002 | 7.444 | 39.336 | 77.836 | 36 | 0.27 | 0.07 |
| Br | 1 | 2.643 | 8.914 | 39.587 | 77.963 | 52 | 0.39 | 0.10 |
| Br | 1 | 2.995 | 7.728 | 39.372 | 77.854 | 38 | 0.28 | 0.07 |
| Br | 1 | 2.905 | 7.409 | 39.329 | 77.833 | 35 | 0.26 | 0.07 |
| Br | 1 | 2.965 | 8.046 | 39.484 | 77.911 | 45 | 0.34 | 0.08 |
| Br | 1 | 2.955 | 7.299 | 39.362 | 77.850 | 37 | 0.28 | 0.07 |
| Br | 1 | 2.737 | 7.499 | 39.442 | 77.890 | 42 | 0.32 | 0.08 |
| Br | 1 | 2.955 | 7.887 | 39.474 | 77.906 | 44 | 0.33 | 0.08 |
| Br | 1 | 2.725 | 8.326 | 39.453 | 77.895 | 43 | 0.32 | 0.08 |
| Br | 1 | 2.553 | 8.704 | 39.622 | 77.981 | 54 | 0.40 | 0.10 |
| Br | 1 | 2.736 | 7.850 | 39.376 | 77.856 | 38 | 0.29 | 0.07 |
| Br | 1 | 2.620 | 8.427 | 39.549 | 77.944 | 49 | 0.37 | 0.09 |
| Br | 1 | 2.667 | 8.914 | 39.565 | 77.952 | 50 | 0.38 | 0.09 |
| Br | 1 | 2.957 | 7.938 | 39.402 | 77.870 | 40 | 0.30 | 0.07 |
| Br | 1 | 2.719 | 8.703 | 39.504 | 77.920 | 46 | 0.35 | 0.09 |
| Br | 1 | 2.711 | 9.003 | 39.604 | 77.971 | 53 | 0.40 | 0.10 |
| Sr | 1 | 2.955 | 11.616 | 40.111 | 78.227 | 93 | 0.58 | 0.15 |
| Sr | 1 | 2.965 | 11.641 | 40.101 | 78.222 | 93 | 0.58 | 0.15 |
| Cs | 1 | 3.470 | 4.899 | 38.989 | 77.662 | 22 | 0.06 | 0.02 |
| Cs | 1 | 3.534 | 5.043 | 38.996 | 77.665 | 23 | 0.06 | 0.02 |
| Cs | 1 | 3.576 | 4.593 | 38.948 | 77.641 | 18 | 0.05 | 0.01 |
| Cs | 1 | 3.708 | 4.482 | 38.935 | 77.635 | 17 | 0.05 | 0.01 |
| Cs | 1 | 3.608 | 4.514 | 38.941 | 77.637 | 17 | 0.05 | 0.01 |
| Cs | 1 | 3.613 | 5.049 | 38.993 | 77.663 | 23 | 0.06 | 0.02 |
| Cs | 1 | 3.626 | 4.752 | 38.964 | 77.649 | 20 | 0.05 | 0.01 |
| Cs | 1 | 3.610 | 4.673 | 38.958 | 77.646 | 19 | 0.05 | 0.01 |
| Hg | 1 | 2.553 | 6.564 | 39.330 | 77.834 | 89 | 0.11 | 0.03 |
| Pb | 1 | 2.930 | 6.535 | 39.207 | 77.771 | 71 | 0.08 | 0.02 |
| Pb | 1 | 2.816 | 6.701 | 39.249 | 77.792 | 78 | 0.09 | 0.02 |
| Pb | 1 | 2.871 | 6.357 | 39.174 | 77.755 | 65 | 0.07 | 0.02 |

### Limits

As a test, six supercells were drawn from the harmonic phonons' own distribution of displacements, with zero-point motion. This is the rms force that the harmonic constants miss in them, as a share of the whole, at the first of 100, 300 and 600 K where it passes 40%. A large share need not shift an element's mean frequency much.

| T (K) | All atoms of S369 | Mn | Br | Sr | Cs | Hg | Pb |
| --- | --- | --- | --- | --- | --- | --- | --- |
| 300 | 46% | 41% | 44% | 36% | 59% | 55% | 36% |

The motion is harmonic, so the peaks are symmetric. These values have no error bar of their own. For these phonons DFT's structure of S369 was relaxed afresh in the learned potential, which changed it by −1.3% in volume and up to 0.83 Å in an atom's place. The phonons are those of the result, which can differ from the search's structure too. In the learned potential S369 doesn't keep DFT's structure (Pm). Relaxed and then shaken, it falls by a further 1.4 meV per atom to a distorted one (P1), and its phonons are those of that structure. With the force constants interpolated between the supercell's own wave vectors, S369 has imaginary modes down to 0.16i THz, which are left out of any sum that meets them. At q = (2/9, 4/9, −4/9) in the conventional cell's reciprocal axes, interpolation gives 0.16i THz, and a supercell that holds that wave vector gives 0.06i THz. That is too slight to show an instability. The potential has no spins, so magnetic order, its heat capacity and its coupling to the lattice are left out. In S369 46% of the rms force at 300 K isn't harmonic, so its values at that temperature and above are rough. No separate long-range electric term is added to the phonons, so the splitting of longitudinal from transverse optical modes is missing at Γ and rough near it. The Cs–Br shell has no clear end, as the next distance after 4.395 Å is 4.576 Å. Neutrons are strongly absorbed by natural Hg, and that absorption is left out.
